# Simulated properties of Sc2Ti3Si3H30, polymorph S50

The nominal charges in Sc2Ti3Si3H30 are Sc +3, Ti +4, Si +4 and H -1. A structure search gave the polymorphs and their orderings their names. “The learned potential” is the interatomic potential of that search. These logs supplement a report on the compound, whose other calculations supply the inputs that aren't derived here.

S50, an ordered state, as relaxed in r²SCAN+rVV10 with no U, in fractional coordinates:
P1; a 3.323, b 4.833, c 26.829, α 94.6, β 92.7, γ 90.0
Sc 0.547 0.729 0.168
Sc 0.650 0.376 0.439
Ti 0.063 0.236 0.210
Ti 0.602 0.022 0.312
Ti 0.136 0.877 0.402
Si 0.078 0.770 0.249
Si 0.589 0.484 0.279
Si 0.119 0.370 0.358
H 0.161 0.940 0.569
H 0.226 0.509 0.619
H 0.347 0.454 0.748
H 0.404 0.506 0.865
H 0.989 0.178 0.062
H 0.924 0.147 0.925
H 0.360 0.409 0.631
H 0.741 0.972 0.792
H 0.650 0.918 0.438
H 0.789 0.420 0.523
H 0.110 0.877 0.332
H 0.401 0.692 0.085
H 0.155 0.633 0.456
H 0.970 0.161 0.034
H 0.040 0.959 0.151
H 0.566 0.384 0.523
H 0.849 0.033 0.683
H 0.873 0.083 0.805
H 0.790 0.028 0.917
H 0.297 0.662 0.971
H 0.273 0.608 0.853
H 0.719 0.921 0.670
H 0.223 0.550 0.733
H 0.630 0.693 0.085
H 0.166 0.914 0.541
H 0.158 0.163 0.456
H 0.041 0.470 0.153
H 0.622 0.805 0.365
H 0.427 0.555 0.982
H 0.551 0.183 0.179
Sc has 7 H at 2.03–2.29 Å; Ti has 3 to 7 H at 1.84–1.98 Å; Si has 0 or 1 H at 2.26 Å; H–H contacts of 0.74–0.76 Å; Ti–Si contacts of 2.47–2.55 Å.
By those neighbours, the Sc polyhedra share edges with one another and form chains; the Ti polyhedra share corners and edges with one another and form chains; no two Si share an anion. All the bonds between cations and anions together form isolated groups and sheets.

A calculation below may use another cell or other axes, or relax the structure again.

## Fermi surface and conduction of Sc2Ti3Si3H30 (S50)

The bands are VASP's, in r²SCAN, with a Hubbard U where the polymorph has one.

The values are those of state S50, which stands for the polymorph.

The cell, in Å, is the one relaxed in r²SCAN+rVV10, with 38 atoms. Tensors are in its Cartesian frame.

```
    3.3234     0.0001    -0.0002
   -0.0021     4.8332    -0.0088
   -1.2637    -2.0835    26.7179
```

The density was found in r²SCAN without spin polarisation or U, in VASP, with plane waves to 500 eV on a 10×7×2 mesh. The levels were then calculated on a 20×14×4 mesh, at 564 distinct points, and BoltzTraP2's Fourier series carried them to a 147×105×21 one. All that took 6657 s on 16 CPUs (Intel Xeon @ 2.80GHz). These are the levels of the 8 bands that come nearest to the Fermi level, in eV from VASP's value of it, at the 120 points where one is nearest.

| k | Band 47 | Band 48 | Band 49 | Band 50 | Band 51 | Band 52 | Band 53 | Band 54 |
| --- | --- | --- | --- | --- | --- | --- | --- | --- |
| (0.2, 0.5, 0) | −1.459 | −1.230 | −0.573 | −0.281 | 0.001 | 0.513 | 0.581 | 1.001 |
| (0.2, 0.5, 0.25) | −1.459 | −1.230 | −0.573 | −0.281 | 0.001 | 0.513 | 0.581 | 1.001 |
| (−0.2, 0.5, 0.25) | −1.459 | −1.230 | −0.573 | −0.281 | 0.001 | 0.513 | 0.581 | 1.001 |
| (0.2, 0.5, 0.5) | −1.459 | −1.230 | −0.573 | −0.281 | 0.001 | 0.513 | 0.581 | 1.001 |
| (0.1, 0.071, 0) | −1.148 | −0.493 | 0.004 | 0.318 | 0.513 | 0.596 | 0.820 | 0.970 |
| (−0.1, 0.071, 0) | −1.147 | −0.494 | 0.004 | 0.317 | 0.514 | 0.597 | 0.819 | 0.968 |
| (0.2, 0.214, 0) | −1.605 | −1.441 | −0.546 | −0.004 | 0.317 | 0.544 | 0.889 | 1.030 |
| (0.1, 0.071, 0.25) | −1.148 | −0.493 | 0.004 | 0.318 | 0.513 | 0.596 | 0.820 | 0.970 |
| (−0.1, 0.071, 0.25) | −1.147 | −0.494 | 0.004 | 0.317 | 0.514 | 0.597 | 0.819 | 0.968 |
| (0.2, 0.214, 0.25) | −1.605 | −1.441 | −0.546 | −0.004 | 0.317 | 0.544 | 0.889 | 1.030 |
| (−0.2, −0.214, 0.25) | −1.605 | −1.441 | −0.546 | −0.004 | 0.317 | 0.544 | 0.889 | 1.030 |
| (0.1, −0.071, 0.25) | −1.147 | −0.494 | 0.004 | 0.317 | 0.514 | 0.597 | 0.819 | 0.968 |
| (−0.1, −0.071, 0.25) | −1.148 | −0.493 | 0.004 | 0.318 | 0.513 | 0.596 | 0.820 | 0.970 |
| (0.1, 0.071, 0.5) | −1.148 | −0.493 | 0.004 | 0.318 | 0.513 | 0.596 | 0.820 | 0.970 |
| (−0.1, 0.071, 0.5) | −1.147 | −0.494 | 0.004 | 0.317 | 0.514 | 0.597 | 0.819 | 0.968 |
| (0.2, 0.214, 0.5) | −1.605 | −1.441 | −0.546 | −0.004 | 0.317 | 0.544 | 0.889 | 1.030 |
| (−0.2, 0.214, 0) | −1.604 | −1.441 | −0.547 | −0.007 | 0.316 | 0.536 | 0.883 | 1.029 |
| (−0.2, 0.214, 0.25) | −1.604 | −1.441 | −0.547 | −0.007 | 0.316 | 0.536 | 0.883 | 1.029 |
| (0.2, −0.214, 0.25) | −1.604 | −1.441 | −0.547 | −0.007 | 0.316 | 0.536 | 0.883 | 1.029 |
| (−0.2, 0.214, 0.5) | −1.604 | −1.441 | −0.547 | −0.007 | 0.316 | 0.536 | 0.883 | 1.029 |
| (−0.2, 0.286, 0) | −1.568 | −1.374 | −0.658 | 0.008 | 0.235 | 0.494 | 0.766 | 1.095 |
| (−0.2, 0.286, 0.25) | −1.568 | −1.374 | −0.658 | 0.008 | 0.235 | 0.494 | 0.766 | 1.095 |
| (0.2, −0.286, 0.25) | −1.568 | −1.374 | −0.658 | 0.008 | 0.235 | 0.494 | 0.766 | 1.095 |
| (−0.2, 0.286, 0.5) | −1.568 | −1.374 | −0.658 | 0.008 | 0.235 | 0.494 | 0.766 | 1.095 |
| (0.2, 0, 0) | −1.747 | −1.130 | −0.517 | 0.009 | 0.104 | 0.813 | 0.969 | 1.134 |
| (0.2, 0, 0.25) | −1.747 | −1.130 | −0.517 | 0.009 | 0.104 | 0.813 | 0.969 | 1.134 |
| (−0.2, 0, 0.25) | −1.747 | −1.130 | −0.517 | 0.009 | 0.104 | 0.813 | 0.969 | 1.134 |
| (0.2, 0, 0.5) | −1.747 | −1.130 | −0.517 | 0.009 | 0.104 | 0.813 | 0.969 | 1.134 |
| (0.2, 0.286, 0) | −1.569 | −1.375 | −0.658 | 0.015 | 0.234 | 0.507 | 0.769 | 1.095 |
| (0.2, 0.286, 0.25) | −1.569 | −1.375 | −0.658 | 0.015 | 0.234 | 0.507 | 0.769 | 1.095 |
| (−0.2, −0.286, 0.25) | −1.569 | −1.375 | −0.658 | 0.015 | 0.234 | 0.507 | 0.769 | 1.095 |
| (0.2, 0.286, 0.5) | −1.569 | −1.375 | −0.658 | 0.015 | 0.234 | 0.507 | 0.769 | 1.095 |
| (0.5, 0.429, 0) | −1.866 | −1.656 | −1.194 | −0.668 | −0.097 | −0.018 | 0.512 | 0.627 |
| (0.5, 0.429, 0.25) | −1.866 | −1.656 | −1.194 | −0.668 | −0.097 | −0.018 | 0.512 | 0.627 |
| (0.5, −0.429, 0.25) | −1.866 | −1.656 | −1.194 | −0.668 | −0.097 | −0.018 | 0.512 | 0.627 |
| (0.5, 0.429, 0.5) | −1.866 | −1.656 | −1.194 | −0.668 | −0.097 | −0.018 | 0.512 | 0.627 |
| (−0.05, 0.357, 0) | −0.930 | −0.277 | 0.020 | 0.425 | 0.508 | 0.606 | 0.930 | 1.028 |
| (0, 0.5, 0) | −0.598 | 0.020 | 0.051 | 0.218 | 0.612 | 0.626 | 0.845 | 0.957 |
| (−0.05, 0.357, 0.25) | −0.930 | −0.277 | 0.020 | 0.425 | 0.508 | 0.606 | 0.930 | 1.028 |
| (0, 0.5, 0.25) | −0.598 | 0.020 | 0.051 | 0.218 | 0.612 | 0.626 | 0.845 | 0.957 |
| (0.05, −0.357, 0.25) | −0.930 | −0.277 | 0.020 | 0.425 | 0.508 | 0.606 | 0.930 | 1.028 |
| (−0.05, 0.357, 0.5) | −0.930 | −0.277 | 0.020 | 0.425 | 0.508 | 0.606 | 0.930 | 1.028 |
| (0, 0.5, 0.5) | −0.598 | 0.020 | 0.051 | 0.218 | 0.612 | 0.626 | 0.845 | 0.957 |
| (0.05, 0.357, 0) | −0.931 | −0.279 | 0.022 | 0.424 | 0.508 | 0.608 | 0.935 | 1.030 |
| (0.05, 0.357, 0.25) | −0.931 | −0.279 | 0.022 | 0.424 | 0.508 | 0.608 | 0.935 | 1.030 |
| (−0.05, −0.357, 0.25) | −0.931 | −0.279 | 0.022 | 0.424 | 0.508 | 0.608 | 0.935 | 1.030 |
| (0.05, 0.357, 0.5) | −0.931 | −0.279 | 0.022 | 0.424 | 0.508 | 0.609 | 0.935 | 1.030 |
| (−0.1, 0.143, 0) | −1.175 | −0.602 | 0.025 | 0.325 | 0.501 | 0.640 | 0.823 | 1.032 |
| (−0.1, 0.143, 0.25) | −1.175 | −0.602 | 0.025 | 0.325 | 0.501 | 0.640 | 0.823 | 1.032 |
| (0.1, −0.143, 0.25) | −1.175 | −0.602 | 0.025 | 0.325 | 0.501 | 0.640 | 0.823 | 1.032 |
| (−0.1, 0.143, 0.5) | −1.175 | −0.602 | 0.025 | 0.325 | 0.501 | 0.640 | 0.823 | 1.032 |
| (0.1, 0.143, 0) | −1.177 | −0.602 | 0.026 | 0.327 | 0.501 | 0.639 | 0.825 | 1.037 |
| (0.1, 0.143, 0.25) | −1.177 | −0.602 | 0.026 | 0.327 | 0.501 | 0.639 | 0.825 | 1.037 |
| (−0.1, −0.143, 0.25) | −1.177 | −0.602 | 0.026 | 0.327 | 0.501 | 0.639 | 0.825 | 1.037 |
| (0.1, 0.143, 0.5) | −1.177 | −0.602 | 0.026 | 0.327 | 0.501 | 0.639 | 0.825 | 1.037 |
| (−0.2, 0.429, 0) | −1.477 | −1.230 | −0.656 | −0.183 | 0.028 | 0.530 | 0.573 | 1.032 |
| (0.15, 0.5, 0) | −1.130 | −0.941 | −0.534 | −0.028 | 0.198 | 0.596 | 0.753 | 1.072 |
| (−0.2, 0.429, 0.25) | −1.477 | −1.230 | −0.656 | −0.183 | 0.028 | 0.530 | 0.573 | 1.032 |
| (0.15, 0.5, 0.25) | −1.130 | −0.941 | −0.534 | −0.028 | 0.198 | 0.596 | 0.753 | 1.072 |
| (−0.15, 0.5, 0.25) | −1.130 | −0.941 | −0.534 | −0.028 | 0.198 | 0.596 | 0.753 | 1.072 |
| (0.2, −0.429, 0.25) | −1.477 | −1.230 | −0.656 | −0.183 | 0.028 | 0.530 | 0.573 | 1.032 |
| (−0.2, 0.429, 0.5) | −1.477 | −1.230 | −0.656 | −0.183 | 0.028 | 0.530 | 0.573 | 1.032 |
| (0.15, 0.5, 0.5) | −1.130 | −0.941 | −0.534 | −0.028 | 0.198 | 0.596 | 0.753 | 1.072 |
| (0.2, 0.429, 0) | −1.478 | −1.231 | −0.657 | −0.180 | 0.031 | 0.533 | 0.579 | 1.035 |
| (0.2, 0.429, 0.25) | −1.478 | −1.231 | −0.657 | −0.180 | 0.031 | 0.533 | 0.579 | 1.035 |
| (−0.2, −0.429, 0.25) | −1.478 | −1.231 | −0.657 | −0.180 | 0.031 | 0.533 | 0.579 | 1.035 |
| (0.2, 0.429, 0.5) | −1.478 | −1.231 | −0.657 | −0.180 | 0.031 | 0.533 | 0.579 | 1.035 |
| (0.25, 0.357, 0) | −1.737 | −1.404 | −0.892 | −0.207 | −0.032 | 0.383 | 0.560 | 1.110 |
| (0.25, 0.357, 0.25) | −1.737 | −1.404 | −0.892 | −0.207 | −0.032 | 0.383 | 0.560 | 1.110 |
| (−0.25, −0.357, 0.25) | −1.737 | −1.404 | −0.892 | −0.207 | −0.032 | 0.383 | 0.560 | 1.110 |
| (0.25, 0.357, 0.5) | −1.737 | −1.404 | −0.892 | −0.207 | −0.032 | 0.383 | 0.560 | 1.110 |
| (−0.25, 0.357, 0) | −1.738 | −1.400 | −0.890 | −0.215 | −0.033 | 0.373 | 0.553 | 1.116 |
| (−0.25, 0.357, 0.25) | −1.738 | −1.400 | −0.890 | −0.215 | −0.033 | 0.373 | 0.553 | 1.116 |
| (0.25, −0.357, 0.25) | −1.738 | −1.400 | −0.890 | −0.215 | −0.033 | 0.373 | 0.553 | 1.116 |
| (−0.25, 0.357, 0.5) | −1.738 | −1.400 | −0.890 | −0.215 | −0.033 | 0.373 | 0.553 | 1.116 |
| (0.25, 0.071, 0) | −1.959 | −1.588 | −0.730 | −0.283 | −0.035 | 0.857 | 1.089 | 1.168 |
| (0.25, 0.071, 0.25) | −1.959 | −1.588 | −0.731 | −0.283 | −0.035 | 0.857 | 1.089 | 1.168 |
| (−0.25, −0.071, 0.25) | −1.959 | −1.588 | −0.730 | −0.283 | −0.035 | 0.857 | 1.089 | 1.168 |
| (0.25, 0.071, 0.5) | −1.959 | −1.588 | −0.730 | −0.283 | −0.035 | 0.857 | 1.089 | 1.168 |
| (−0.2, 0.071, 0) | −1.726 | −1.206 | −0.483 | −0.037 | 0.177 | 0.766 | 0.957 | 1.139 |
| (−0.2, 0.071, 0.25) | −1.726 | −1.206 | −0.483 | −0.037 | 0.177 | 0.766 | 0.957 | 1.139 |
| (0.2, −0.071, 0.25) | −1.726 | −1.206 | −0.483 | −0.037 | 0.177 | 0.766 | 0.957 | 1.139 |
| (−0.2, 0.071, 0.5) | −1.726 | −1.206 | −0.483 | −0.037 | 0.177 | 0.766 | 0.957 | 1.139 |
| (0.2, 0.071, 0) | −1.727 | −1.205 | −0.482 | −0.038 | 0.179 | 0.766 | 0.959 | 1.138 |
| (−0.25, 0.071, 0) | −1.958 | −1.589 | −0.731 | −0.282 | −0.038 | 0.857 | 1.091 | 1.164 |
| (0.3, 0.286, 0) | −1.992 | −1.613 | −1.082 | −0.327 | −0.038 | 0.370 | 0.681 | 1.113 |
| (0.2, 0.071, 0.25) | −1.727 | −1.205 | −0.482 | −0.038 | 0.179 | 0.766 | 0.959 | 1.138 |
| (−0.25, 0.071, 0.25) | −1.958 | −1.589 | −0.731 | −0.282 | −0.038 | 0.857 | 1.091 | 1.164 |
| (0.3, 0.286, 0.25) | −1.992 | −1.613 | −1.082 | −0.327 | −0.038 | 0.370 | 0.681 | 1.113 |
| (−0.3, −0.286, 0.25) | −1.992 | −1.613 | −1.082 | −0.327 | −0.038 | 0.370 | 0.681 | 1.113 |
| (0.25, −0.071, 0.25) | −1.958 | −1.589 | −0.731 | −0.282 | −0.038 | 0.857 | 1.091 | 1.164 |
| (−0.2, −0.071, 0.25) | −1.727 | −1.205 | −0.482 | −0.038 | 0.179 | 0.766 | 0.959 | 1.138 |
| (0.2, 0.071, 0.5) | −1.727 | −1.205 | −0.482 | −0.038 | 0.179 | 0.766 | 0.959 | 1.138 |
| (−0.25, 0.071, 0.5) | −1.958 | −1.589 | −0.731 | −0.282 | −0.038 | 0.857 | 1.091 | 1.164 |
| (0.3, 0.286, 0.5) | −1.992 | −1.613 | −1.082 | −0.327 | −0.038 | 0.370 | 0.681 | 1.113 |
| (0.1, 0, 0) | −1.139 | −0.429 | −0.039 | 0.348 | 0.469 | 0.604 | 0.853 | 0.904 |
| (0.1, 0, 0.25) | −1.139 | −0.429 | −0.039 | 0.348 | 0.469 | 0.604 | 0.853 | 0.904 |
| (−0.1, 0, 0.25) | −1.139 | −0.429 | −0.039 | 0.348 | 0.469 | 0.604 | 0.853 | 0.904 |
| (0.1, 0, 0.5) | −1.139 | −0.429 | −0.039 | 0.348 | 0.469 | 0.604 | 0.853 | 0.904 |
| (0.1, 0.214, 0) | −1.230 | −0.671 | −0.040 | 0.382 | 0.467 | 0.668 | 0.870 | 1.042 |
| (0.1, 0.214, 0.25) | −1.230 | −0.671 | −0.040 | 0.382 | 0.467 | 0.668 | 0.870 | 1.042 |
| (−0.1, −0.214, 0.25) | −1.230 | −0.671 | −0.040 | 0.382 | 0.467 | 0.668 | 0.870 | 1.042 |
| (0.1, 0.214, 0.5) | −1.230 | −0.671 | −0.040 | 0.382 | 0.467 | 0.668 | 0.870 | 1.042 |
| (0.2, 0.357, 0) | −1.522 | −1.271 | −0.719 | −0.041 | 0.109 | 0.523 | 0.647 | 1.116 |
| (0.2, 0.357, 0.25) | −1.522 | −1.271 | −0.719 | −0.041 | 0.109 | 0.523 | 0.647 | 1.116 |
| (−0.2, −0.357, 0.25) | −1.522 | −1.271 | −0.719 | −0.041 | 0.109 | 0.523 | 0.647 | 1.116 |
| (0.2, 0.357, 0.5) | −1.522 | −1.271 | −0.719 | −0.041 | 0.109 | 0.523 | 0.647 | 1.116 |
| (−0.1, 0.214, 0) | −1.229 | −0.670 | −0.042 | 0.379 | 0.466 | 0.667 | 0.867 | 1.037 |
| (−0.3, 0.286, 0) | −1.992 | −1.610 | −1.081 | −0.330 | −0.042 | 0.364 | 0.667 | 1.092 |
| (−0.1, 0.214, 0.25) | −1.229 | −0.670 | −0.042 | 0.379 | 0.466 | 0.667 | 0.867 | 1.037 |
| (−0.3, 0.286, 0.25) | −1.992 | −1.610 | −1.081 | −0.330 | −0.042 | 0.364 | 0.667 | 1.092 |
| (0.3, −0.286, 0.25) | −1.992 | −1.610 | −1.081 | −0.330 | −0.042 | 0.364 | 0.667 | 1.092 |
| (0.1, −0.214, 0.25) | −1.229 | −0.670 | −0.042 | 0.379 | 0.466 | 0.667 | 0.867 | 1.037 |
| (−0.1, 0.214, 0.5) | −1.229 | −0.670 | −0.042 | 0.379 | 0.466 | 0.667 | 0.867 | 1.037 |
| (−0.3, 0.286, 0.5) | −1.992 | −1.610 | −1.081 | −0.330 | −0.042 | 0.364 | 0.667 | 1.092 |
| (−0.15, 0.429, 0) | −1.171 | −0.950 | −0.560 | 0.043 | 0.215 | 0.608 | 0.743 | 1.085 |
| (−0.15, 0.429, 0.25) | −1.171 | −0.950 | −0.560 | 0.043 | 0.215 | 0.608 | 0.743 | 1.085 |
| (0.15, −0.429, 0.25) | −1.171 | −0.950 | −0.560 | 0.043 | 0.215 | 0.609 | 0.743 | 1.085 |
| (−0.15, 0.429, 0.5) | −1.171 | −0.950 | −0.560 | 0.043 | 0.215 | 0.609 | 0.743 | 1.085 |
| (0.15, 0.429, 0) | −1.173 | −0.949 | −0.560 | 0.044 | 0.217 | 0.610 | 0.748 | 1.091 |

For the density VASP printed:

```
       N       E                     dE             d eps       ncg     rms          rms(c)
DAV:   1    -0.214178172613E+03   -0.21418E+03   -0.24700E+01 23064   0.209E+01    0.147E+01
DAV:   2    -0.276751605442E+03   -0.62573E+02   -0.21112E+02 23584   0.919E+01    0.447E+01
DAV:   3    -0.215157730873E+03    0.61594E+02   -0.19076E+02 23166   0.623E+01    0.178E+01
DAV:   4    -0.211034862762E+03    0.41229E+01   -0.19149E+01 23256   0.278E+01    0.885E+00
DAV:   5    -0.210235767784E+03    0.79909E+00   -0.27342E+00 23584   0.985E+00    0.647E+00
DAV:   6    -0.209342068905E+03    0.89370E+00   -0.16844E+00 24352   0.678E+00    0.282E+00
DAV:   7    -0.209291197579E+03    0.50871E-01   -0.69851E-01 24328   0.441E+00    0.157E+00
DAV:   8    -0.209291926349E+03   -0.72877E-03   -0.46333E-02 23104   0.145E+00    0.139E+00
DAV:   9    -0.209311111700E+03   -0.19185E-01   -0.47423E-02 24680   0.158E+00    0.141E+00
DAV:  10    -0.209276999396E+03    0.34112E-01   -0.92160E-02 23360   0.199E+00    0.217E-01
DAV:  11    -0.209279875204E+03   -0.28758E-02   -0.99602E-03 23280   0.474E-01    0.216E-01
DAV:  12    -0.209279818489E+03    0.56716E-04   -0.80889E-04 22800   0.214E-01    0.148E-01
DAV:  13    -0.209279612427E+03    0.20606E-03   -0.15954E-03 21392   0.308E-01    0.790E-02
DAV:  14    -0.209279509746E+03    0.10268E-03   -0.25686E-04 20736   0.141E-01    0.510E-02
DAV:  15    -0.209279459097E+03    0.50649E-04   -0.58998E-05 15424   0.755E-02    0.202E-02
DAV:  16    -0.209279435100E+03    0.23998E-04   -0.60473E-05 14008   0.633E-02    0.105E-02
DAV:  17    -0.209279425563E+03    0.95365E-05   -0.37563E-05 14160   0.653E-02    0.805E-03
DAV:  18    -0.209279423542E+03    0.20209E-05   -0.19587E-05 12352   0.379E-02
   1 F= -.20927942E+03 E0= -.20926753E+03  d E =-.237969E-01
```

### The Fermi surface

Counting the electrons on the fine mesh at 300 K puts the Fermi level +9 meV from VASP's. The sheets are:

| Band | Share of the zone filled | States per eV and cell | Speed (10⁶ m/s) | Width (eV) |
| --- | --- | --- | --- | --- |
| 48 | 0.998 | 0.126 | 0.22 | 1.92 |
| 49 | 0.856 | 0.796 | 0.43 | 2.01 |
| 50 | 0.632 | 0.953 | 0.36 | 1.63 |
| 51 | 0.508 | 1.19 | 0.31 | 1.31 |
| 52 | 0.006 | 0.302 | 0.20 | 0.96 |

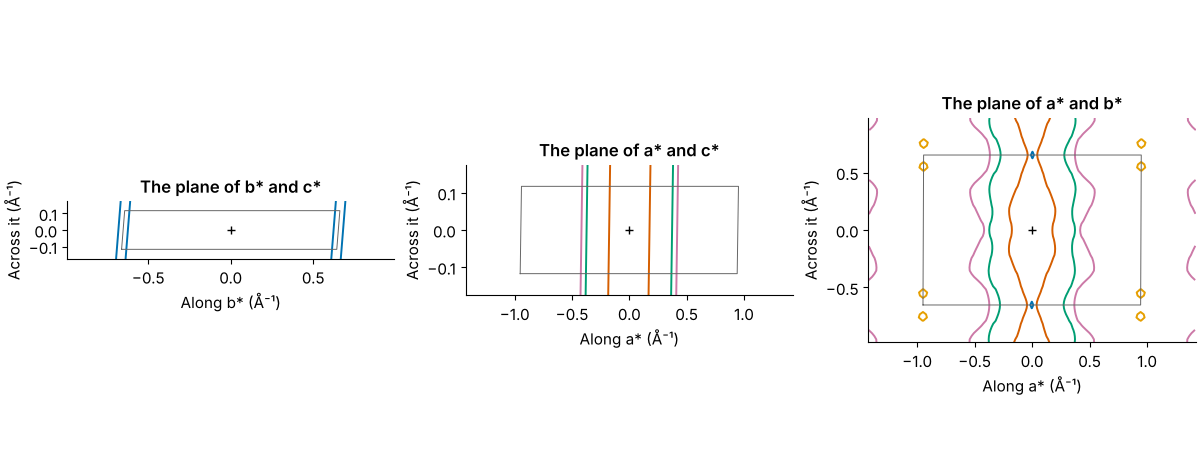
The Fermi surface of Sc2Ti3Si3H30 (S50), cut by three planes through Γ, which the cross marks. The grey outline is one cell of the reciprocal lattice, whose a*, b* and c* lie along the Cartesian directions (1.00, 0.00, 0.05), (0.00, 1.00, 0.08) and (0.00, 0.00, 1.00). A long, thin plane is stretched, so its two axes have different scales. Colours tell the bands apart.

### Conduction

With one time τ between collisions, σ/τ = e² ∑ vv (−∂f/∂E) over a unit volume. At 300 K, in 10¹⁹ S/(m s), it is:

```
   12.782    -0.009    -0.001
   -0.009     2.061    -0.004
   -0.001    -0.004     0.000
```

Each principal value gives a plasma energy ħ√(σ/τε₀). With one free path λ instead, σ/λ is the same sum with each term over its speed. In 10¹⁴ S/m² it is:

```
    3.530    -0.002     0.000
   -0.002     0.643    -0.001
    0.000    -0.001     0.000
```

5 bands cross the Fermi level, with 0.089 states per eV and atom and a root mean square speed of 0.34×10⁶ m/s. The unscreened plasma energies along the principal axes are under 0.01, 1.0 and 2.5 eV. The product of the resistivity and the free path is 72×10⁻¹⁶ Ω m², the inverse of the mean σ/λ, which is for grains side by side.

| T (K) | Fermi level (meV) | States per eV and atom | σ/τ (S/(m s)) | σ/τ on the coarser mesh | S (μV/K) | S on the coarser mesh |
| --- | --- | --- | --- | --- | --- | --- |
| 300 | +9 | 0.0886 | 4.95×10¹⁹ | 5.12×10¹⁹ | +2.6 | +3.1 |
| 600 | +9 | 0.0962 | 5.00×10¹⁹ | 5.10×10¹⁹ | +10.4 | +11.9 |
| 900 | +10 | 0.105 | 5.05×10¹⁹ | 5.07×10¹⁹ | +16.6 | +19.5 |

### Limits

The crystal conducts over twenty times worse along (0.00, 0.00, 1.00) than across it, so band transport hardly applies that way. A mesh twice as coarse, on the same density, changes the mean σ/τ by 3%, and a Fourier series smooths the places where bands cross. Spin–orbit coupling is left out. The time between collisions wasn't calculated, since that needs the coupling to phonons, so no resistivity is predicted. One time for all carriers often gives a metal's Seebeck coefficient the wrong sign.
